# Simulated properties of Al5Bi2Cl21, polymorph S477

The nominal charges in Al5Bi2Cl21 are Al +3, Bi +3 and Cl -1. A structure search gave the polymorphs and their orderings their names. “The learned potential” is the interatomic potential of that search. These logs supplement a report on the compound, whose other calculations supply the inputs that aren't derived here.

S477, an ordered state, as relaxed in r²SCAN+rVV10 with no U, in fractional coordinates:
P1; a 9.391, b 9.557, c 9.835, α 101.6, β 90.7, γ 113.9
Al 0.024 0.872 0.610
Al 0.574 0.268 0.494
Al 0.973 0.136 0.228
Al 0.525 0.531 0.102
Al 0.374 0.698 0.851
Bi 0.869 0.174 0.662
Bi 0.673 0.218 0.052
Cl 0.984 0.727 0.753
Cl 0.062 0.997 0.097
Cl 0.383 0.912 0.983
Cl 0.415 0.291 0.984
Cl 0.400 0.607 0.249
Cl 0.746 0.546 0.189
Cl 0.590 0.675 0.941
Cl 0.799 0.869 0.527
Cl 0.125 0.115 0.735
Cl 0.091 0.226 0.436
Cl 0.395 0.709 0.643
Cl 0.475 0.391 0.630
Cl 0.760 0.023 0.864
Cl 0.721 0.015 0.228
Cl 0.986 0.342 0.152
Cl 0.781 0.375 0.855
Cl 0.145 0.837 0.439
Cl 0.183 0.496 0.885
Cl 0.458 0.194 0.287
Cl 0.558 0.058 0.566
Cl 0.824 0.388 0.492
Al has 4 Cl at 2.08–2.30 Å; Bi has 7 or 8 Cl at 2.64–3.07 Å.
By those neighbours, the Al polyhedra share corners with one another and form isolated groups; the Bi polyhedra share edges with one another and form isolated groups. All the bonds between cations and anions together form sheets.

A calculation below may use another cell or other axes, or relax the structure again.

## Thermal expansion and heat capacity of polymorph S477

The phonons here are calculated in the learned interatomic potential that was used for the structure search.

A harmonic crystal doesn't expand. A real one does because its frequencies change with strain, so that straining it can lower the phonons' free energy at the cost of some elastic energy. Two routes are taken. The first expands to first order about the static structure, which gives every direction. The second finds the least of the free energy over several volumes, which also gives the bulk modulus against temperature, but it keeps the static shape of the cell at each volume. Neither includes the change of frequency that the phonons' own amplitudes bring.

### Polymorph S477

The structure (P1, 28 atoms) was taken from DFT and relaxed again in the learned potential, since phonons need a structure at rest in the forces that are used. Its volume went from 28.070 to 28.203 Å³ per atom, a change of 0.5%, and the furthest that an atom moved within the cell was 0.092 Å. The conventional cell is then a = 9.439, b = 9.567 and c = 9.805 Å, with α = 101.3°, β = 90.9° and γ = 113.9°.

The force constants come from moving each of the 28 atoms of the primitive cell by ±0.02 Å along three axes, in a supercell of 224 atoms whose shortest repeat is 19.6 Å. On a mesh of 8×8×8 wave vectors, which avoids Γ, the frequencies reach 18.14 THz and average 5.98 THz. As interpolated, the lowest is imaginary, at 0.19i THz, and the 0.11% of the modes that are imaginary or under 0.1 THz are left out of every sum.

The softest interpolated modes were calculated again in supercells that hold their wave vectors, which are given in the conventional cell's reciprocal axes.

| q | Atoms in the supercell | Lowest mode as interpolated (THz) | Calculated directly (THz) |
| --- | --- | --- | --- |
| (−2/9, −1/9, −1/9) | 252 | 0.19i | 0.36 |
| (1/6, 1/6, 0) | 168 | 0.17i | 0.33 |

The mesh's modes are spread as follows, per atom of the crystal. Each mode is divided among the elements by their shares of its kinetic energy.

| Frequency (THz) | All | Al | Cl | Bi |
| --- | --- | --- | --- | --- |
| 0.00 to 0.60 | 0.0633 | 0.0056 | 0.0374 | 0.0204 |
| 0.60 to 1.21 | 0.1902 | 0.0151 | 0.1281 | 0.0470 |
| 1.21 to 1.81 | 0.2812 | 0.0210 | 0.2147 | 0.0456 |
| 1.81 to 2.42 | 0.2472 | 0.0174 | 0.2052 | 0.0246 |
| 2.42 to 3.02 | 0.2487 | 0.0176 | 0.1992 | 0.0319 |
| 3.02 to 3.63 | 0.2515 | 0.0206 | 0.2133 | 0.0177 |
| 3.63 to 4.23 | 0.1801 | 0.0148 | 0.1605 | 0.0049 |
| 4.23 to 4.84 | 0.1180 | 0.0115 | 0.1036 | 0.0029 |
| 4.84 to 5.44 | 0.2972 | 0.0391 | 0.2528 | 0.0053 |
| 5.44 to 6.05 | 0.1205 | 0.0158 | 0.1028 | 0.0020 |
| 6.05 to 6.65 | 0.1161 | 0.0083 | 0.1052 | 0.0025 |
| 6.65 to 7.26 | 0.0982 | 0.0041 | 0.0911 | 0.0030 |
| 7.26 to 7.86 | 0.0357 | 0.0003 | 0.0334 | 0.0021 |
| 7.86 to 8.47 | 0.0357 | 0.0002 | 0.0329 | 0.0026 |
| 9.07 to 9.68 | 0.0357 | 0.0093 | 0.0264 | 0.0001 |
| 9.68 to 10.28 | 0.0438 | 0.0037 | 0.0400 | 0.0000 |
| 10.28 to 10.88 | 0.0991 | 0.0051 | 0.0939 | 0.0001 |
| 10.88 to 11.49 | 0.0146 | 0.0045 | 0.0101 | 0.0000 |
| 11.49 to 12.09 | 0.0568 | 0.0258 | 0.0307 | 0.0003 |
| 12.09 to 12.70 | 0.0310 | 0.0177 | 0.0132 | 0.0002 |
| 12.70 to 13.30 | 0.0405 | 0.0230 | 0.0172 | 0.0002 |
| 13.30 to 13.91 | 0.0448 | 0.0277 | 0.0170 | 0.0001 |
| 13.91 to 14.51 | 0.0266 | 0.0164 | 0.0102 | 0.0001 |
| 14.51 to 15.12 | 0.0580 | 0.0374 | 0.0206 | 0.0001 |
| 15.12 to 15.72 | 0.0688 | 0.0448 | 0.0239 | 0.0001 |
| 15.72 to 16.33 | 0.0160 | 0.0105 | 0.0055 | 0.0000 |
| 16.93 to 17.54 | 0.1091 | 0.0717 | 0.0373 | 0.0000 |
| 17.54 to 18.14 | 0.0695 | 0.0468 | 0.0227 | 0.0000 |

#### Heat capacity and entropy

With x = hν/kT, a mode adds k·x²eˣ/(eˣ − 1)² to the heat capacity, k[x/(eˣ − 1) − ln(1 − e⁻ˣ)] to the entropy, and hν/2 + kT ln(1 − e⁻ˣ) to the free energy. These are averaged over the mesh, and given per atom. The mean square frequency is 59.58 THz², which corresponds to a Debye temperature of (h/k)·√(5⟨ν²⟩/3) = 478 K.

| T (K) | Free energy (meV) | Energy (meV) | Entropy (k) | Cv (k) | Cv (J/(g K)) |
| --- | --- | --- | --- | --- | --- |
| 0 | 37.10 | 37.10 | 0.0000 | 0.0000 | 0.0000 |
| 30 | 36.73 | 37.74 | 0.3904 | 0.6242 | 0.1120 |
| 40 | 36.30 | 38.39 | 0.6047 | 0.8736 | 0.1568 |
| 50 | 35.69 | 39.24 | 0.8239 | 1.0944 | 0.1964 |
| 75 | 33.34 | 42.09 | 1.3538 | 1.5204 | 0.2728 |
| 100 | 29.89 | 45.70 | 1.8339 | 1.8146 | 0.3256 |
| 125 | 25.47 | 49.85 | 2.2631 | 2.0306 | 0.3644 |
| 150 | 20.17 | 54.41 | 2.6487 | 2.1972 | 0.3943 |
| 200 | 7.28 | 64.42 | 3.3157 | 2.4338 | 0.4367 |
| 250 | −8.25 | 75.26 | 3.8764 | 2.5868 | 0.4642 |
| 300 | −26.01 | 86.64 | 4.3577 | 2.6885 | 0.4825 |
| 350 | −45.71 | 98.39 | 4.7777 | 2.7583 | 0.4950 |
| 400 | −67.11 | 110.38 | 5.1494 | 2.8077 | 0.5038 |
| 450 | −90.03 | 122.56 | 5.4823 | 2.8436 | 0.5103 |
| 500 | −114.31 | 134.87 | 5.7833 | 2.8704 | 0.5151 |
| 600 | −166.48 | 159.78 | 6.3101 | 2.9069 | 0.5216 |
| 700 | −222.84 | 184.93 | 6.7601 | 2.9297 | 0.5257 |
| 800 | −282.82 | 210.25 | 7.1523 | 2.9449 | 0.5285 |
| 900 | −345.98 | 235.68 | 7.4999 | 2.9555 | 0.5304 |
| 1000 | −411.98 | 261.18 | 7.8117 | 2.9632 | 0.5317 |

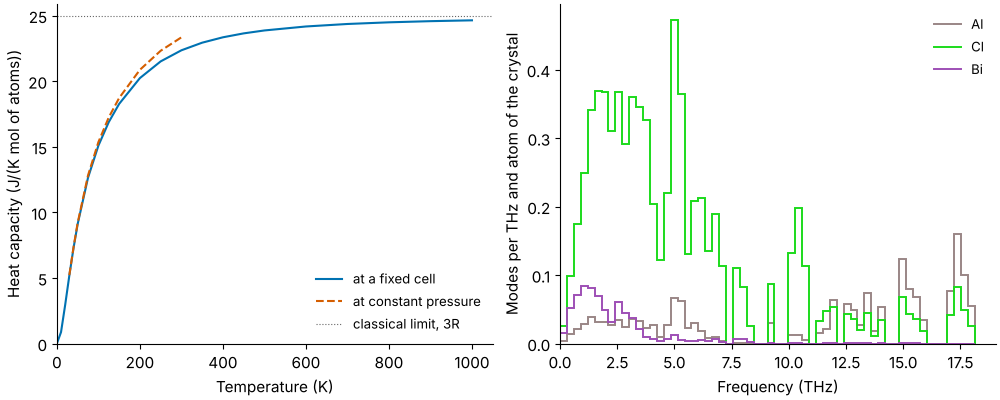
The lattice's heat capacity in S477 (left), and the density of the phonons from which it comes, divided among the elements by their shares of each mode's kinetic energy (right). The curve at constant pressure ends before the strain from warming passes 1.7% in the mean or 3% in one direction.

#### Stiffness

The cell was strained by ±0.6% in each of the six Voigt directions, with shears as engineering strains, and its atoms were relaxed each time. x, y and z are the Cartesian axes in which the conventional cell's unit vectors are a = (1.000, −0.002, −0.001), b = (−0.403, 0.915, 0.000), c = (−0.016, −0.221, 0.975). Stresses are in GPa, and positive in tension.

| Strain | xx | yy | zz | yz | xz | xy | Energy (meV/atom) | Largest shift (Å) |
| --- | --- | --- | --- | --- | --- | --- | --- | --- |
| +xx | 0.057 | 0.028 | 0.030 | −0.003 | 0.009 | −0.006 | 0.034 | 0.034 |
| −xx | −0.062 | −0.031 | −0.032 | 0.003 | −0.008 | 0.008 | 0.036 | 0.034 |
| +yy | 0.029 | 0.089 | 0.040 | −0.011 | −0.001 | −0.015 | 0.051 | 0.022 |
| −yy | −0.031 | −0.094 | −0.042 | 0.011 | 0.001 | 0.015 | 0.053 | 0.023 |
| +zz | 0.030 | 0.040 | 0.111 | −0.016 | 0.004 | −0.004 | 0.063 | 0.023 |
| −zz | −0.032 | −0.042 | −0.120 | 0.016 | −0.003 | 0.004 | 0.066 | 0.022 |
| +yz | −0.004 | −0.012 | −0.017 | 0.031 | −0.004 | 0.003 | 0.020 | 0.020 |
| −yz | 0.003 | 0.011 | 0.016 | −0.031 | 0.004 | −0.003 | 0.020 | 0.020 |
| +xz | 0.008 | −0.002 | 0.003 | −0.004 | 0.033 | −0.011 | 0.021 | 0.018 |
| −xz | −0.009 | 0.001 | −0.004 | 0.004 | −0.033 | 0.011 | 0.021 | 0.018 |
| +xy | −0.008 | −0.015 | −0.004 | 0.004 | −0.011 | 0.023 | 0.012 | 0.029 |
| −xy | 0.006 | 0.015 | 0.004 | −0.003 | 0.011 | −0.022 | 0.015 | 0.029 |

Each column of the stiffness is the difference between two such stresses over 0.012. So C₁₁ = (0.057 − (−0.062))/0.012 = 10.0 GPa. Making the matrix symmetric and giving it the relaxed structure's symmetry changes no entry by more than 0.1 GPa.

| C (GPa) | xx | yy | zz | yz | xz | xy |
| --- | --- | --- | --- | --- | --- | --- |
| xx | 10.0 | 5.0 | 5.2 | −0.5 | 1.4 | −1.2 |
| yy | 5.0 | 15.3 | 6.8 | −1.9 | −0.2 | −2.5 |
| zz | 5.2 | 6.8 | 19.3 | −2.7 | 0.6 | −0.6 |
| yz | −0.5 | −1.9 | −2.7 | 5.2 | −0.6 | 0.6 |
| xz | 1.4 | −0.2 | 0.6 | −0.6 | 5.5 | −1.9 |
| xy | −1.2 | −2.5 | −0.6 | 0.6 | −1.9 | 3.8 |

Its least eigenvalue is 2.1 GPa, so it resists every strain. Its inverse is the compliance S, and one over the sum of S's upper left nine entries is the static bulk modulus under even pressure, 7.1 GPa.

#### Grüneisen parameters

The force constants were calculated again in each of the twelve strained cells. A mode with eigenvector e and angular frequency ω then has γᵢ = −⟨e|∂D/∂εᵢ|e⟩/(2ω²) = −∂ln ω/∂εᵢ, where D is the dynamical matrix, and its volume parameter is the mean of γ along x, y and z. The optical modes at Γ are these. Modes within 0.005 THz share their mean. No separate long-range electric term is added to the phonons, so the splitting of longitudinal from transverse optical modes is missing at Γ and rough near it.

| Mode | THz | Mostly | γ xx | γ yy | γ zz | γ volume |
| --- | --- | --- | --- | --- | --- | --- |
| 4 | 0.89 | Cl 89% | 6.20 | 3.84 | 1.42 | 3.82 |
| 5 | 0.98 | Cl 64% | 1.51 | 1.63 | 0.10 | 1.08 |
| 6 | 1.02 | Bi 51% | 2.17 | 2.85 | 1.77 | 2.26 |
| 7 | 1.09 | Cl 85% | 4.27 | 3.06 | 0.90 | 2.74 |
| 8 | 1.30 | Cl 82% | 3.40 | 1.50 | 0.31 | 1.74 |
| 9 | 1.31 | Cl 60% | 1.81 | 1.04 | 1.23 | 1.36 |
| 10 | 1.40 | Cl 82% | 3.30 | 2.43 | 3.58 | 3.10 |
| 11 | 1.49 | Cl 70% | 1.32 | 3.07 | 0.98 | 1.79 |
| 12 | 1.53 | Cl 73% | 2.21 | 0.12 | 0.78 | 1.04 |
| 13 | 1.62 | Cl 78% | 2.15 | 1.97 | 0.94 | 1.69 |
| 14 | 1.72 | Cl 90% | 0.89 | 1.28 | 1.86 | 1.34 |
| 15 | 1.77 | Cl 76% | 0.98 | 0.94 | 1.34 | 1.09 |
| 16 | 1.83 | Cl 76% | 1.01 | 0.11 | 1.40 | 0.84 |
| 17 | 1.93 | Cl 83% | 1.21 | 1.59 | 2.21 | 1.67 |
| 18 | 1.96 | Cl 84% | 1.50 | 1.04 | 2.07 | 1.53 |
| 19 | 2.05 | Cl 89% | 1.06 | 1.30 | 1.52 | 1.29 |
| 20 | 2.21 | Cl 87% | 1.25 | 1.27 | 1.74 | 1.42 |
| 21 | 2.25 | Cl 84% | 0.88 | 1.69 | 1.88 | 1.48 |
| 22 | 2.31 | Cl 77% | 0.81 | 1.61 | 2.42 | 1.61 |
| 23 | 2.48 | Cl 83% | 1.35 | 1.09 | 2.46 | 1.63 |
| 24 | 2.50 | Cl 55% | 0.62 | 0.95 | 1.62 | 1.06 |
| 25 | 2.61 | Cl 79% | 0.84 | 0.64 | 1.44 | 0.97 |
| 26 | 2.62 | Cl 79% | 1.38 | 0.83 | 1.10 | 1.10 |
| 27 | 2.74 | Cl 75% | 0.77 | 0.09 | 2.53 | 1.13 |
| 28 | 2.88 | Cl 85% | 1.20 | 1.39 | 1.65 | 1.41 |
| 29 | 2.96 | Cl 93% | 1.15 | 0.69 | 1.82 | 1.22 |
| 30 | 3.12 | Cl 84% | 0.73 | 0.58 | 0.44 | 0.59 |
| 31 | 3.17 | Cl 86% | 1.16 | 0.33 | 1.37 | 0.96 |
| 32 | 3.22 | Cl 81% | 1.14 | 1.39 | 1.01 | 1.18 |
| 33 | 3.30 | Cl 90% | 0.38 | 0.06 | 0.63 | 0.36 |
| 34 | 3.41 | Cl 92% | 0.85 | 0.86 | 0.88 | 0.86 |
| 35 | 3.45 | Cl 89% | 1.00 | 1.04 | 1.27 | 1.10 |
| 36 | 3.49 | Cl 82% | 0.61 | 0.27 | 0.45 | 0.44 |
| 37 | 3.70 | Cl 94% | 0.60 | 0.45 | 1.07 | 0.71 |
| 38 | 3.76 | Cl 90% | 0.67 | 0.73 | 0.83 | 0.74 |
| 39 | 3.87 | Cl 89% | 0.97 | 0.49 | 0.87 | 0.77 |
| 40 | 4.09 | Cl 96% | 0.73 | 0.66 | 1.32 | 0.90 |
| 41 | 4.14 | Cl 77% | 0.34 | 0.38 | 0.79 | 0.50 |
| 42 | 4.32 | Cl 90% | 0.53 | 0.62 | 0.55 | 0.57 |
| 43 | 4.55 | Cl 88% | 0.22 | 0.12 | 0.42 | 0.25 |
| 44 | 4.71 | Cl 87% | 0.10 | 0.27 | 0.20 | 0.19 |
| 45 | 4.85 | Cl 89% | 0.38 | 0.28 | 0.61 | 0.43 |
| 46 | 4.90 | Cl 86% | 0.01 | 0.15 | 0.17 | 0.11 |
| 47 | 4.95 | Cl 84% | 0.15 | 0.18 | 0.32 | 0.22 |
| 48 | 5.01 | Cl 86% | 0.09 | 0.33 | 0.27 | 0.23 |
| 49 | 5.08 | Cl 84% | 0.44 | 0.27 | 0.58 | 0.43 |
| 50 | 5.15 | Cl 86% | 0.29 | 0.52 | 0.30 | 0.37 |
| 51 | 5.21 | Cl 81% | −0.02 | 0.36 | 0.16 | 0.17 |
| 52 | 5.28 | Cl 86% | 0.42 | 0.37 | 0.48 | 0.42 |
| 53 | 5.33 | Cl 88% | 0.19 | 0.33 | 0.43 | 0.32 |
| 54 | 5.66 | Cl 82% | −0.02 | −0.08 | 0.16 | 0.02 |
| 55 | 5.76 | Cl 81% | 0.08 | 0.09 | 0.30 | 0.16 |
| 56 | 5.91 | Cl 90% | 0.31 | 0.13 | 0.38 | 0.27 |
| 57 | 6.11 | Cl 88% | 0.22 | 0.27 | 0.28 | 0.26 |
| 58 | 6.23 | Cl 89% | −0.03 | 0.15 | 0.20 | 0.11 |
| 59 | 6.47 | Cl 92% | 0.08 | −0.12 | 0.30 | 0.09 |
| 60 | 6.63 | Cl 93% | 0.05 | −0.24 | 0.02 | −0.06 |
| 61 | 6.79 | Cl 94% | 0.13 | 0.14 | 0.22 | 0.17 |
| 62 | 7.24 | Cl 94% | 0.06 | 0.11 | 0.21 | 0.13 |
| 63 | 7.77 | Cl 94% | 0.17 | 0.39 | 0.42 | 0.33 |
| 64 | 8.08 | Cl 93% | 0.12 | 0.37 | 0.21 | 0.23 |
| 65 | 9.21 | Cl 73% | 0.16 | 0.64 | −0.06 | 0.24 |
| 66 | 10.15 | Cl 91% | 0.22 | 0.33 | 0.24 | 0.26 |
| 67 | 10.27 | Cl 94% | 0.06 | 0.38 | 0.19 | 0.21 |
| 68 | 10.37 | Cl 95% | 0.13 | 0.19 | 0.28 | 0.20 |
| 69 | 10.60 | Cl 96% | 0.23 | 0.42 | 0.42 | 0.35 |
| 70 | 11.42 | Cl 70% | 0.00 | 0.25 | 0.10 | 0.12 |
| 71 | 12.00 | Al 54% | 0.14 | 0.44 | 0.22 | 0.26 |
| 72 | 12.65 | Al 57% | 0.18 | 0.15 | 0.32 | 0.21 |
| 73 | 12.95 | Al 57% | 0.23 | 0.43 | 0.56 | 0.40 |
| 74 | 13.35 | Al 61% | 0.07 | 0.23 | 0.15 | 0.15 |
| 75 | 13.91 | Al 61% | 0.05 | 0.31 | 0.06 | 0.14 |
| 76 | 14.98 | Al 65% | 0.15 | 0.04 | −0.08 | 0.04 |
| 77 | 15.10 | Al 63% | −0.05 | 0.00 | 0.03 | −0.01 |
| 78 | 15.28 | Al 66% | 0.14 | 0.15 | 0.05 | 0.11 |
| 79 | 15.55 | Al 65% | −0.02 | 0.00 | 0.04 | 0.01 |
| 80 | 17.22 | Al 65% | 0.05 | 0.00 | 0.15 | 0.06 |
| 81 | 17.22 | Al 65% | 0.05 | 0.00 | 0.15 | 0.06 |
| 82 | 17.41 | Al 66% | 0.00 | 0.14 | 0.05 | 0.06 |
| 83 | 17.48 | Al 67% | 0.00 | 0.13 | 0.03 | 0.05 |
| 84 | 17.78 | Al 67% | 0.05 | 0.02 | −0.01 | 0.02 |

Over the whole mesh, with the branches numbered by frequency at each wave vector:

| Branch | Range (THz) | Mean γ | Its standard deviation | Heat capacity at 300 K (k) | Mostly |
| --- | --- | --- | --- | --- | --- |
| 1 | 0.19i to 0.56 | 5.11 | 3.86 | 0.910 | Cl 60% |
| 2 | 0.12 to 0.69 | 2.93 | 1.08 | 0.999 | Cl 59% |
| 3 | 0.22 to 0.84 | 2.76 | 0.67 | 0.999 | Cl 59% |
| 4 | 0.76 to 0.94 | 2.75 | 0.79 | 0.998 | Cl 72% |
| 5 | 0.86 to 1.04 | 2.83 | 0.64 | 0.998 | Cl 68% |
| 6 | 0.96 to 1.16 | 2.42 | 0.54 | 0.998 | Cl 66% |
| 7 | 1.07 to 1.23 | 2.24 | 0.48 | 0.997 | Cl 73% |
| 8 | 1.16 to 1.30 | 2.10 | 0.48 | 0.997 | Cl 69% |
| 9 | 1.23 to 1.40 | 1.84 | 0.35 | 0.996 | Cl 73% |
| 10 | 1.33 to 1.44 | 2.01 | 0.31 | 0.996 | Cl 77% |
| 11 | 1.40 to 1.54 | 1.73 | 0.33 | 0.995 | Cl 77% |
| 12 | 1.49 to 1.61 | 1.39 | 0.20 | 0.995 | Cl 75% |
| 13 | 1.54 to 1.67 | 1.45 | 0.31 | 0.994 | Cl 81% |
| 14 | 1.64 to 1.76 | 1.31 | 0.18 | 0.994 | Cl 80% |
| 15 | 1.71 to 1.83 | 1.26 | 0.17 | 0.993 | Cl 78% |
| 16 | 1.78 to 1.89 | 1.27 | 0.15 | 0.993 | Cl 78% |
| 17 | 1.89 to 2.01 | 1.26 | 0.23 | 0.992 | Cl 82% |
| 18 | 1.95 to 2.09 | 1.37 | 0.20 | 0.991 | Cl 84% |
| 19 | 2.03 to 2.15 | 1.29 | 0.25 | 0.991 | Cl 84% |
| 20 | 2.11 to 2.21 | 1.30 | 0.23 | 0.990 | Cl 85% |
| 21 | 2.21 to 2.34 | 1.53 | 0.14 | 0.989 | Cl 84% |
| 22 | 2.31 to 2.47 | 1.52 | 0.20 | 0.988 | Cl 83% |
| 23 | 2.39 to 2.52 | 1.39 | 0.24 | 0.987 | Cl 79% |
| 24 | 2.47 to 2.59 | 1.28 | 0.27 | 0.986 | Cl 79% |
| 25 | 2.55 to 2.70 | 1.28 | 0.18 | 0.986 | Cl 80% |
| 26 | 2.63 to 2.75 | 1.18 | 0.27 | 0.985 | Cl 80% |
| 27 | 2.71 to 2.84 | 1.14 | 0.20 | 0.984 | Cl 80% |
| 28 | 2.80 to 2.97 | 1.17 | 0.20 | 0.983 | Cl 81% |
| 29 | 2.89 to 3.06 | 1.06 | 0.18 | 0.981 | Cl 82% |
| 30 | 3.01 to 3.13 | 0.89 | 0.12 | 0.980 | Cl 79% |
| 31 | 3.10 to 3.24 | 0.86 | 0.12 | 0.979 | Cl 81% |
| 32 | 3.19 to 3.31 | 0.74 | 0.18 | 0.978 | Cl 87% |
| 33 | 3.27 to 3.38 | 0.71 | 0.14 | 0.977 | Cl 88% |
| 34 | 3.33 to 3.43 | 0.86 | 0.15 | 0.976 | Cl 88% |
| 35 | 3.42 to 3.52 | 0.73 | 0.15 | 0.975 | Cl 85% |
| 36 | 3.49 to 3.64 | 0.82 | 0.16 | 0.973 | Cl 87% |
| 37 | 3.69 to 3.79 | 0.70 | 0.08 | 0.971 | Cl 94% |
| 38 | 3.76 to 3.85 | 0.76 | 0.07 | 0.970 | Cl 90% |
| 39 | 3.83 to 3.93 | 0.86 | 0.09 | 0.969 | Cl 90% |
| 40 | 3.93 to 4.09 | 0.71 | 0.13 | 0.966 | Cl 90% |
| 41 | 4.03 to 4.16 | 0.57 | 0.14 | 0.965 | Cl 82% |
| 42 | 4.30 to 4.35 | 0.58 | 0.05 | 0.961 | Cl 91% |
| 43 | 4.50 to 4.61 | 0.25 | 0.04 | 0.957 | Cl 87% |
| 44 | 4.65 to 4.78 | 0.18 | 0.03 | 0.954 | Cl 86% |
| 45 | 4.78 to 4.90 | 0.26 | 0.05 | 0.951 | Cl 87% |
| 46 | 4.89 to 4.96 | 0.22 | 0.05 | 0.950 | Cl 86% |
| 47 | 4.93 to 5.02 | 0.24 | 0.06 | 0.949 | Cl 85% |
| 48 | 4.98 to 5.07 | 0.27 | 0.05 | 0.948 | Cl 85% |
| 49 | 5.04 to 5.16 | 0.35 | 0.04 | 0.946 | Cl 86% |
| 50 | 5.14 to 5.24 | 0.33 | 0.06 | 0.945 | Cl 84% |
| 51 | 5.20 to 5.30 | 0.29 | 0.07 | 0.943 | Cl 83% |
| 52 | 5.24 to 5.41 | 0.36 | 0.07 | 0.942 | Cl 85% |
| 53 | 5.34 to 5.50 | 0.30 | 0.07 | 0.939 | Cl 85% |
| 54 | 5.65 to 5.76 | 0.10 | 0.04 | 0.934 | Cl 84% |
| 55 | 5.74 to 5.82 | 0.15 | 0.02 | 0.932 | Cl 84% |
| 56 | 5.78 to 5.91 | 0.19 | 0.03 | 0.930 | Cl 88% |
| 57 | 6.08 to 6.27 | 0.23 | 0.02 | 0.923 | Cl 89% |
| 58 | 6.23 to 6.34 | 0.16 | 0.02 | 0.920 | Cl 90% |
| 59 | 6.46 to 6.57 | 0.07 | 0.03 | 0.915 | Cl 92% |
| 60 | 6.60 to 6.76 | −0.01 | 0.05 | 0.910 | Cl 92% |
| 61 | 6.80 to 6.97 | 0.17 | 0.03 | 0.905 | Cl 92% |
| 62 | 7.12 to 7.25 | 0.06 | 0.03 | 0.897 | Cl 94% |
| 63 | 7.77 to 7.83 | 0.35 | 0.01 | 0.880 | Cl 94% |
| 64 | 8.08 to 8.24 | 0.24 | 0.01 | 0.870 | Cl 92% |
| 65 | 9.21 to 9.28 | 0.24 | 0.00 | 0.836 | Cl 74% |
| 66 | 10.15 to 10.17 | 0.26 | 0.00 | 0.806 | Cl 91% |
| 67 | 10.26 to 10.33 | 0.21 | 0.00 | 0.802 | Cl 94% |
| 68 | 10.36 to 10.38 | 0.20 | 0.00 | 0.799 | Cl 95% |
| 69 | 10.59 to 10.63 | 0.36 | 0.00 | 0.791 | Cl 96% |
| 70 | 11.42 to 11.61 | 0.12 | 0.00 | 0.759 | Cl 69% |
| 71 | 11.98 to 12.06 | 0.26 | 0.00 | 0.742 | Al 54% |
| 72 | 12.65 to 12.71 | 0.23 | 0.00 | 0.717 | Al 57% |
| 73 | 12.94 to 13.06 | 0.39 | 0.02 | 0.706 | Al 57% |
| 74 | 13.32 to 13.46 | 0.15 | 0.01 | 0.692 | Al 62% |
| 75 | 13.90 to 13.97 | 0.14 | 0.01 | 0.672 | Al 61% |
| 76 | 14.94 to 15.02 | 0.04 | 0.01 | 0.633 | Al 65% |
| 77 | 15.07 to 15.17 | 0.02 | 0.02 | 0.628 | Al 63% |
| 78 | 15.27 to 15.58 | 0.07 | 0.02 | 0.618 | Al 65% |
| 79 | 15.53 to 15.85 | 0.04 | 0.02 | 0.606 | Al 66% |
| 80 | 17.11 to 17.23 | 0.07 | 0.01 | 0.553 | Al 65% |
| 81 | 17.25 to 17.35 | 0.06 | 0.01 | 0.548 | Al 66% |
| 82 | 17.30 to 17.47 | 0.05 | 0.01 | 0.545 | Al 66% |
| 83 | 17.50 to 17.74 | 0.05 | 0.01 | 0.535 | Al 67% |
| 84 | 17.78 to 18.14 | 0.05 | 0.02 | 0.526 | Al 68% |

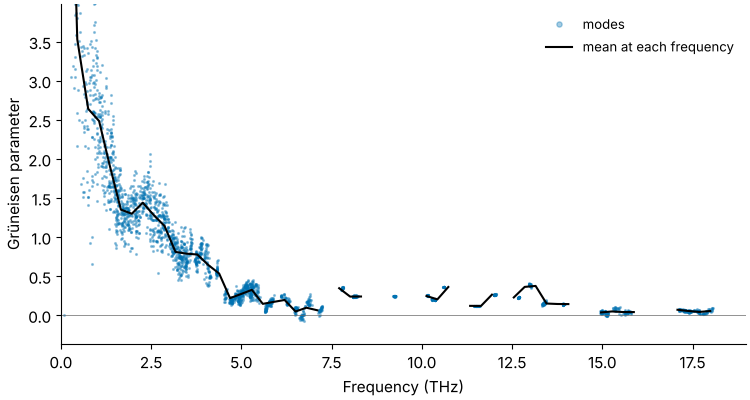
The volume Grüneisen parameters of 2,500 modes of S477 picked at random from the mesh, of which 16 lie outside the plot. A positive one softens as the crystal swells. Modes with a negative one hold 0.9% of the heat capacity at 300 K.

#### Expansion to first order

Warming at a fixed cell builds up a thermal pressure, positive in compression, whose slope with temperature is Σ c·γᵢ/V over the modes, where c is a mode's heat capacity. Letting the cell yield turns that into α = S·Σ c·γ/V. At 300 K, Cv = 2.6885 k per atom and V = 28.203 Å³ per atom, so Cv/V = 1.3161 MPa/K.

| Direction | γ, weighted by heat capacity | Thermal pressure's slope (MPa/K) | α (10⁻⁶/K) |
| --- | --- | --- | --- |
| xx | 0.944 | 1.243 | 102.33 |
| yy | 0.809 | 1.064 | 27.57 |
| zz | 0.959 | 1.263 | 30.08 |
| yz | −0.113 | −0.148 | 0.88 |
| xz | −0.032 | −0.042 | −25.21 |
| xy | −0.039 | −0.051 | 29.75 |

The first three add up to a volume coefficient of 160.0×10⁻⁶/K, and the shears are engineering strains. The tensor's principal values are 23.2, 29.7, 107.1×10⁻⁶/K. Zero-point motion alone swells the static cell by 0.91% in volume. The heat capacity at constant pressure adds T·V·α·C·α, which is 0.1188 k per atom at 300 K.

| T (K) | γ = αBV/Cv | α along a (10⁻⁶/K) | along b | along c | α volume | Volume over the static one (%) | Cp (J/(K mol of atoms)) |
| --- | --- | --- | --- | --- | --- | --- | --- |
| 30 | 2.000 | 64.41 | 14.51 | 8.80 | 85.79 | 1.039 | 5.219 |
| 40 | 1.727 | 74.78 | 17.69 | 13.16 | 103.64 | 1.135 | 7.320 |
| 50 | 1.545 | 81.77 | 19.86 | 16.63 | 116.19 | 1.245 | 9.187 |
| 75 | 1.287 | 91.42 | 23.00 | 22.16 | 134.39 | 1.561 | 12.817 |
| 100 | 1.152 | 95.90 | 24.70 | 25.11 | 143.58 | 1.910 | 15.354 |
| 125 | 1.068 | 98.28 | 25.81 | 26.84 | 148.94 | 2.276 | 17.242 |
| 150 | 1.009 | 99.67 | 26.60 | 27.93 | 152.40 | 2.653 | 18.718 |
| 200 | 0.936 | 101.16 | 27.67 | 29.20 | 156.46 | 3.426 | 20.867 |
| 250 | 0.893 | 101.89 | 28.32 | 29.88 | 158.66 | 4.214 | 22.318 |
| 300 | 0.866 | 102.30 | 28.74 | 30.28 | 159.98 | 5.011 | 23.341 |

Under 30 K the mesh is too coarse for the few modes that count. By 350 K the strain from warming has passed 1.7% in the mean or 3% in one direction, and a theory of first order gives no value.

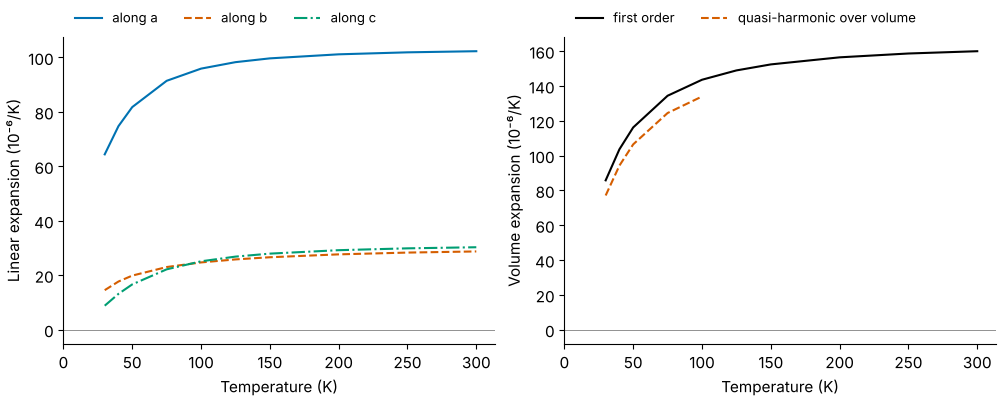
The coefficients of thermal expansion of S477, along the conventional cell's axes to first order (left) and of its volume (right). The first-order curves end before the strain from warming passes 1.7% in the mean or 3% in one direction. The quasi-harmonic curve ends where its least free energy leaves the volumes in the fit, or at 1,000 K.

#### The quasi-harmonic approximation over volume

At each of these volumes the cell's shape and the atoms were relaxed in the static potential, and the phonons were calculated again. Energies are in meV per atom, the static one being measured from the static minimum.

| Change (%) | Volume (Å³/atom) | Static energy | Static pressure (GPa) | Lowest mode (THz) | Mean (THz) | Phonons' free energy at 0 K | 300 K | 600 K | 900 K | In the fit |
| --- | --- | --- | --- | --- | --- | --- | --- | --- | --- | --- |
| −3.5 | 27.216 | 0.88 | 0.307 | 0.07i | 6.052 | 37.54 | −23.88 | −162.36 | −339.88 | no |
| −2.0 | 27.639 | 0.27 | 0.160 | 0.14i | 6.019 | 37.34 | −24.86 | −164.27 | −342.72 | yes |
| −1.0 | 27.921 | 0.07 | 0.076 | 0.17i | 5.999 | 37.21 | −25.46 | −165.42 | −344.42 | yes |
| 0.0 | 28.203 | 0.00 | 0.000 | 0.19i | 5.980 | 37.10 | −26.02 | −166.51 | −346.03 | yes |
| 1.0 | 28.485 | 0.06 | −0.067 | 0.21i | 5.962 | 36.99 | −26.58 | −167.59 | −347.62 | yes |
| 2.0 | 28.767 | 0.23 | −0.127 | 0.23i | 5.945 | 36.88 | −27.11 | −168.60 | −349.11 | yes |
| 3.5 | 29.190 | 0.67 | −0.205 | 0.25i | 5.922 | 36.74 | −27.70 | −169.68 | −350.66 | no |
| 5.0 | 29.613 | 1.30 | −0.271 | 0.26i | 5.901 | 36.61 | −28.44 | −171.11 | −352.78 | no |
| 7.0 | 30.177 | 2.39 | −0.344 | 0.28i | 5.875 | 36.45 | −29.35 | −172.86 | −355.37 | no |
| 9.5 | 30.882 | 4.07 | −0.416 | 0.29i | 5.847 | 36.28 | −30.36 | −174.81 | −358.25 | no |

Modes that are imaginary or under 0.1 THz are left out of the sums, and take their entropy with them. So the fit uses the longest run of volumes round the static one in which a real lowest mode keeps a third of its frequency, the share that is left out changes by under 0.05%, the cell relaxed, and the results lie on smooth curves.

The static energy is fitted by a third-order Birch–Murnaghan curve, which gives the calculated pressures within 0.01 GPa, and the phonons' free energy by a parabola, which misses it at 300 K by at most 0.004 meV per atom. Their sum F is least at the equilibrium volume. There B = V·∂²F/∂V², α = (∂s/∂V)/B with s the entropy, and Cp = Cv + T·V·B·α².

| T (K) | Volume (Å³/atom) | B (GPa) | α volume (10⁻⁶/K) | The same to first order | Cp (J/(K mol of atoms)) |
| --- | --- | --- | --- | --- | --- |
| 0 | 28.4593 | 6.8 | 0.0 | 0.0 | 0.000 |
| 50 | 28.5442 | 6.6 | 106.5 | 116.2 | 9.233 |
| 75 | 28.6274 | 6.5 | 124.5 | 134.4 | 12.829 |
| 100 | 28.7204 | 6.3 | 134.0 | 143.6 | 15.332 |

By 125 K the least free energy has left the volumes in the fit, and no value is given.

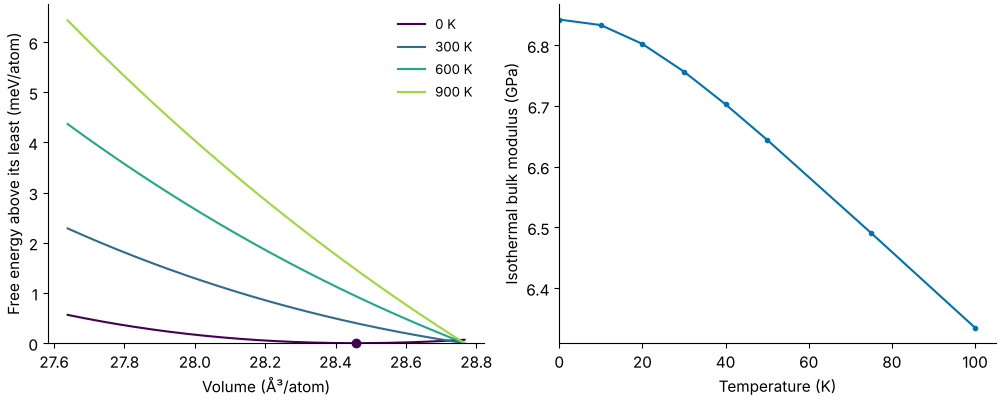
The fitted quasi-harmonic free energy of S477 against volume, each curve measured from its own lowest value, with a dot on each minimum that lies inside the range (left). The bulk modulus is the curvature at the minimum (right).

#### Error bars

A repeat of S477 in a supercell of 112 atoms had 1.08% of its interpolated modes imaginary beyond 0.3i THz, so it gives no value, and the results are sensitive to those settings.

The route over volume ends at 100 K, so the two theories' difference there is carried to 300 K in proportion to the temperature.

| Value | Source | Arithmetic | Change |
| --- | --- | --- | --- |
| Volume expansion, first order (10⁻⁶/K) | the two theories | (133.95 − 143.58) × 300/100 | −28.89 |
| Grüneisen parameter, αBV/Cv | the two theories | −28.89 × 0.0054, which is BV/Cv in 10⁶ K | −0.16 |
| Cp (J/(K mol of atoms)) | the expansion's bar | 2 × 28.89/159.98 × 0.99, which is Cp − Cv | 0.36 |

A value's bar is the root of the sum of the squares of its changes, and at least one in the last place that is printed.

### The polymorph's values

| At 300 K | Value | Error bar | The bar covers |
| --- | --- | --- | --- |
| Volume expansion, first order (10⁻⁶/K) | 160.0 | ±28.9 | the two theories |
| Grüneisen parameter, αBV/Cv | 0.87 | ±0.16 | the two theories |
| Cp (J/(K mol of atoms)) | 23.34 | ±0.36 | the expansion's bar |
| Vibrational entropy (J/(K mol of atoms)) | 36.23 | not calculated | nothing |
| Static bulk modulus (GPa) | 7.1 | not calculated | nothing |
| Cp (J/(g K)) | 0.504 | ±0.008 | the expansion's bar |
| Debye temperature of the hot limit, from the mean square frequency (K) | 478 | not calculated | nothing |

The linear expansion of S477 at 300 K, to first order and in 10⁻⁶/K, is:

| Run | Along a | Along b | Along c | Least principal value | Middle | Greatest |
| --- | --- | --- | --- | --- | --- | --- |
| Main | 102.3 | 28.7 | 30.3 | 23.2 | 29.7 | 107.1 |

As a test, six supercells were drawn from the harmonic phonons' own distribution of displacements, with zero-point motion. This is the rms force that the harmonic constants miss in them, as a share of the whole, at the first of 100, 300 and 600 K where it passes 40%. A large share need not shift an element's mean frequency much.

| T (K) | All atoms of S477 | Al | Cl | Bi |
| --- | --- | --- | --- | --- |
| 300 | 40% | 35% | 43% | 34% |
| 600 | 54% | 44% | 59% | 49% |

No bar covers anharmonicity beyond the quasi-harmonic level or the functional's error. A repeat of S477 in a supercell of 112 atoms had 1.08% of its interpolated modes imaginary beyond 0.3i THz, so it gives no value, and the results are sensitive to those settings. With the force constants interpolated between the supercell's own wave vectors, S477 has imaginary modes down to 0.19i THz, which are left out of any sum that meets them. At q = (−2/9, −1/9, −1/9) in the conventional cell's reciprocal axes, interpolation gives 0.19i THz, and a supercell that holds that wave vector gives 0.36 THz. So that mode is an artefact of the interpolation. In S477 54% of the rms force at 600 K isn't harmonic, so its values at that temperature and above are rough. For Cl in S477 43% of the rms force isn't harmonic at 300 K, so that element's motion is rough from there. No separate long-range electric term is added to the phonons, so the splitting of longitudinal from transverse optical modes is missing at Γ and rough near it. Values above room temperature assume that the phase survives.

## Inelastic neutron scattering of polymorph S477

The phonons here are calculated in the learned interatomic potential that was used for the structure search.

A neutron that creates a phonon loses that phonon's energy, so the scattering at each momentum transfer Q maps the spectrum. For one mode of angular frequency ω and eigenvector e, the strength is |Σ b·exp(−Q·U·Q/2)·(Q·e)/√m|²·(n + 1)·ħ/(2ω). Σ runs over the primitive cell's N atoms, b is the natural element's coherent scattering length in pymatgen's table, U the atom's mean square displacement, m its mass and n the mode's occupation. The dynamical matrix is taken at Q with the atoms' positions in its phases, so e already holds the phase factor through which the atoms interfere. S(Q, E) is the sum of the strengths in an energy bin, averaged over the directions of Q, and divided by N and by the bin's width. Modes under 0.1 THz are left out.

### Polymorph S477

The phonons are the learned potential's, from a supercell of 224 atoms. In each of 40 shells of Q, 0.25 1/Å thick, 100 vectors were drawn at random. The table gives S(Q, E) in thousandths of fm² per meV and atom, averaged over ranges of Q in 1/Å. Empty rows are skipped. Below the optical modes the scattering comes from few of the vectors, and is the least sure. Warming fills the low modes, but its thermal factor also weakens every one-phonon line, so the warm spectrum can lie under the cold one at high energies.

| Energy (meV) | 20 K, Q 0 to 2 | 20 K, Q 2 to 4 | 20 K, Q 4 to 6 | 20 K, Q 6 to 8 | 20 K, Q 8 to 10 | 300 K, Q 2 to 10 |
| --- | --- | --- | --- | --- | --- | --- |
| 0.0 to 2.0 | 22.8 | 361.2 | 695.3 | 1196.5 | 1897.4 | 1703.2 |
| 2.0 to 3.9 | 27.2 | 291.5 | 684.6 | 1058.4 | 1506.1 | 955.2 |
| 3.9 to 5.9 | 29.3 | 253.6 | 598.3 | 968.2 | 1254.7 | 559.2 |
| 5.9 to 7.8 | 25.2 | 214.1 | 512.5 | 831.6 | 1080.0 | 384.2 |
| 7.8 to 9.8 | 19.2 | 157.7 | 364.2 | 608.4 | 819.3 | 241.5 |
| 9.8 to 11.7 | 18.7 | 131.0 | 314.3 | 527.9 | 684.8 | 196.7 |
| 11.7 to 13.7 | 14.5 | 95.8 | 238.0 | 401.5 | 525.3 | 136.4 |
| 13.7 to 15.6 | 12.7 | 83.1 | 205.4 | 346.8 | 472.0 | 103.8 |
| 15.6 to 17.6 | 9.7 | 65.8 | 154.3 | 261.9 | 358.9 | 73.6 |
| 17.6 to 19.5 | 5.0 | 36.0 | 79.8 | 147.4 | 185.4 | 35.8 |
| 19.5 to 21.5 | 10.4 | 79.4 | 183.2 | 316.0 | 413.8 | 74.6 |
| 21.5 to 23.4 | 5.5 | 40.2 | 91.3 | 163.1 | 219.5 | 39.5 |
| 23.4 to 25.4 | 4.7 | 35.4 | 81.3 | 135.4 | 196.9 | 34.7 |
| 25.4 to 27.3 | 4.3 | 27.9 | 66.4 | 111.3 | 158.9 | 26.2 |
| 27.3 to 29.3 | 2.9 | 19.3 | 48.6 | 82.8 | 114.9 | 19.1 |
| 29.3 to 31.2 | 1.6 | 9.4 | 23.8 | 39.0 | 54.1 | 9.0 |
| 31.2 to 33.2 | 1.7 | 8.2 | 21.1 | 35.7 | 53.4 | 9.6 |
| 33.2 to 35.1 | 1.6 | 8.2 | 19.8 | 36.1 | 50.1 | 9.7 |
| 37.1 to 39.0 | 1.2 | 5.5 | 14.3 | 25.8 | 34.2 | 5.1 |
| 41.0 to 42.9 | 3.9 | 17.5 | 45.1 | 75.7 | 108.4 | 14.0 |
| 42.9 to 44.9 | 1.5 | 7.3 | 18.0 | 29.9 | 43.7 | 5.9 |
| 46.8 to 48.8 | 0.9 | 4.2 | 11.4 | 19.1 | 24.6 | 3.3 |
| 48.8 to 50.7 | 0.5 | 2.7 | 7.9 | 14.6 | 17.4 | 2.2 |
| 50.7 to 52.7 | 0.5 | 2.5 | 7.9 | 11.8 | 16.7 | 2.2 |
| 52.7 to 54.6 | 0.5 | 2.4 | 8.1 | 11.7 | 16.9 | 2.3 |
| 54.6 to 56.6 | 0.6 | 2.3 | 6.9 | 10.9 | 14.8 | 2.1 |
| 56.6 to 58.5 | 0.5 | 2.1 | 6.3 | 11.3 | 13.7 | 2.0 |
| 60.5 to 62.4 | 0.6 | 2.4 | 7.2 | 11.1 | 15.3 | 1.9 |
| 62.4 to 64.4 | 0.8 | 3.2 | 9.8 | 15.1 | 21.5 | 2.4 |
| 64.4 to 66.3 | 0.4 | 1.7 | 5.5 | 8.3 | 10.5 | 1.4 |
| 70.2 to 72.2 | 1.1 | 4.9 | 15.4 | 21.6 | 28.0 | 3.2 |
| 72.2 to 74.1 | 0.6 | 2.6 | 8.0 | 10.6 | 14.9 | 1.5 |
| 74.1 to 76.1 | 0.1 | 0.5 | 1.7 | 2.4 | 3.9 | 0.3 |

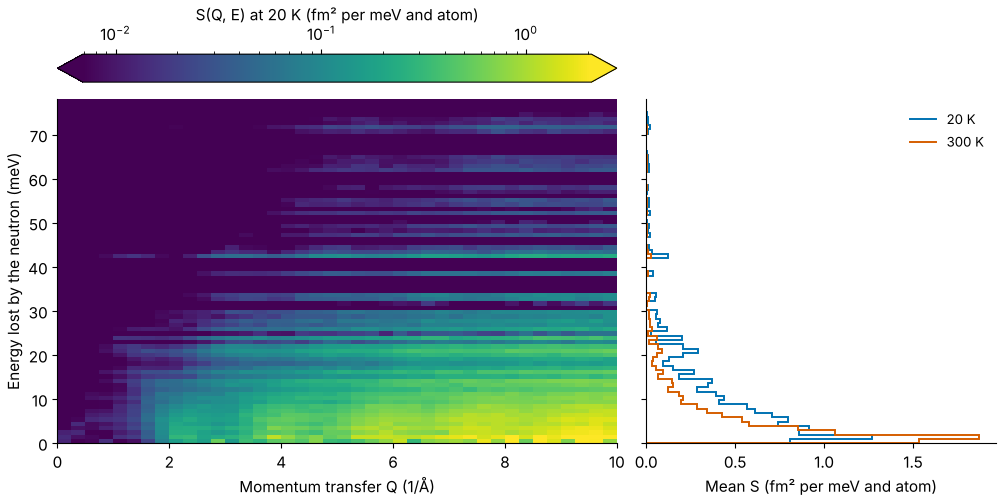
The coherent one-phonon scattering by a powder of S477 at 20 K (left, on a logarithmic scale), and its mean over Q from 2 to 10 1/Å at two temperatures (right). The speckle comes from sampling 100 vectors in each shell of Q.

These are the peaks of the mean spectrum at 20 K. A peak is a bin, 0.98 meV wide, that stands over three combined standard errors above the dip between it and any higher one. The search starts after the first bin that lies wholly above 0.1 THz, and at most the ten highest are listed. The spectrum is highest at 1.5 meV, with S = 1.2697 ±0.0370, but that bin doesn't pass this test, so the table omits it.

| Energy (meV) | THz | S (fm² per meV and atom) | Standard error of S over ten batches of directions |
| --- | --- | --- | --- |
| 5.4 | 1.30 | 0.7980 | ±0.0077 |
| 10.2 | 2.48 | 0.4386 | ±0.0056 |
| 14.1 | 3.42 | 0.3721 | ±0.0039 |
| 16.1 | 3.89 | 0.2701 | ±0.0042 |
| 21.0 | 5.07 | 0.2885 | ±0.0022 |
| 23.9 | 5.78 | 0.1994 | ±0.0030 |
| 25.8 | 6.25 | 0.1152 | ±0.0018 |
| 27.8 | 6.72 | 0.0789 | ±0.0011 |
| 29.7 | 7.19 | 0.0632 | ±0.0012 |
| 42.4 | 10.26 | 0.1234 | ±0.0022 |

### Limits

As a test, six supercells were drawn from the harmonic phonons' own distribution of displacements, with zero-point motion. This is the rms force that the harmonic constants miss in them, as a share of the whole, at the first of 100, 300 and 600 K where it passes 40%. A large share need not shift an element's mean frequency much.

| T (K) | All atoms of S477 | Al | Cl | Bi |
| --- | --- | --- | --- | --- |
| 300 | 40% | 35% | 43% | 34% |
| 600 | 54% | 44% | 59% | 49% |

The bars cover the sampling alone. Incoherent scattering, absorption, scattering by several phonons and the modes' widths are left out, as is which Q and E an instrument can reach. With the force constants interpolated between the supercell's own wave vectors, S477 has imaginary modes down to 0.19i THz, which are left out of any sum that meets them. At q = (−2/9, −1/9, −1/9) in the conventional cell's reciprocal axes, interpolation gives 0.19i THz, and a supercell that holds that wave vector gives 0.36 THz. So that mode is an artefact of the interpolation. In S477 54% of the rms force at 600 K isn't harmonic, so its values at that temperature and above are rough. For Cl in S477 43% of the rms force isn't harmonic at 300 K, so that element's motion is rough from there. No separate long-range electric term is added to the phonons, so the splitting of longitudinal from transverse optical modes is missing at Γ and rough near it.

## Local structure and the atoms' vibrations of polymorph S477

The phonons here are calculated in the learned interatomic potential that was used for the structure search.

Total scattering and X-ray absorption fine structure see distances between atoms, blurred by vibration. Neighbours tend to move together, so the blur is less than their separate motions would give. For two atoms joined by the unit vector d, the mean square relative displacement is σ² = d·U₁·d + d·U₂·d − 2⟨(d·u₁)(d·u₂)⟩, where U is an atom's own mean square displacement and the last term is summed over all the phonons with their phases.

### Polymorph S477

The phonons are the learned potential's, from a supercell of 224 atoms and a mesh of 8×8×8 wave vectors. Distances are those of its static structure, with no thermal expansion.

#### Near contacts

Each row is a set of contacts that symmetry makes equal, in the first shell of its two elements. Two elements are listed if their shortest distance is within 1.25 times the larger of their nearest-neighbour distances. A shell ends at the widest gap in their distances that begins within 1.35 times the shortest. σ² is in Å². The last column is the share of the two atoms' separate motion at 300 K that their moving together removes.

| Pair | Length (Å) | In the primitive cell | σ² at 20 K | σ² at 100 K | σ² at 200 K | σ² at 300 K | σ² at 450 K | σ² at 600 K | Correlation |
| --- | --- | --- | --- | --- | --- | --- | --- | --- | --- |
| Al–Cl | 2.070 | 1 | 0.0020 | 0.0020 | 0.0021 | 0.0023 | 0.0029 | 0.0035 | 97% |
| Al–Cl | 2.072 | 1 | 0.0020 | 0.0020 | 0.0021 | 0.0023 | 0.0029 | 0.0035 | 97% |
| Al–Cl | 2.073 | 1 | 0.0020 | 0.0020 | 0.0021 | 0.0023 | 0.0029 | 0.0035 | 98% |
| Al–Cl | 2.074 | 1 | 0.0020 | 0.0020 | 0.0021 | 0.0023 | 0.0029 | 0.0035 | 97% |
| Al–Cl | 2.082 | 1 | 0.0020 | 0.0020 | 0.0021 | 0.0024 | 0.0030 | 0.0037 | 98% |
| Al–Cl | 2.085 | 1 | 0.0020 | 0.0021 | 0.0022 | 0.0025 | 0.0030 | 0.0037 | 97% |
| Al–Cl | 2.110 | 1 | 0.0022 | 0.0022 | 0.0024 | 0.0028 | 0.0036 | 0.0044 | 96% |
| Al–Cl | 2.122 | 1 | 0.0022 | 0.0023 | 0.0025 | 0.0029 | 0.0037 | 0.0046 | 95% |
| Al–Cl | 2.133 | 1 | 0.0023 | 0.0024 | 0.0026 | 0.0031 | 0.0040 | 0.0050 | 96% |
| Al–Cl | 2.144 | 1 | 0.0024 | 0.0025 | 0.0028 | 0.0033 | 0.0043 | 0.0054 | 95% |
| Al–Cl | 2.147 | 1 | 0.0024 | 0.0024 | 0.0027 | 0.0032 | 0.0042 | 0.0052 | 97% |
| Al–Cl | 2.150 | 1 | 0.0024 | 0.0025 | 0.0027 | 0.0033 | 0.0042 | 0.0053 | 96% |
| Al–Cl | 2.154 | 1 | 0.0024 | 0.0025 | 0.0028 | 0.0033 | 0.0043 | 0.0054 | 96% |
| Al–Cl | 2.172 | 1 | 0.0026 | 0.0027 | 0.0031 | 0.0037 | 0.0049 | 0.0062 | 95% |
| Al–Cl | 2.190 | 1 | 0.0027 | 0.0027 | 0.0031 | 0.0038 | 0.0050 | 0.0063 | 96% |
| Al–Cl | 2.217 | 1 | 0.0028 | 0.0029 | 0.0034 | 0.0041 | 0.0055 | 0.0070 | 93% |
| Al–Cl | 2.218 | 1 | 0.0028 | 0.0028 | 0.0033 | 0.0040 | 0.0053 | 0.0068 | 94% |
| Al–Cl | 2.224 | 1 | 0.0029 | 0.0030 | 0.0035 | 0.0044 | 0.0059 | 0.0076 | 96% |
| Al–Cl | 2.246 | 1 | 0.0030 | 0.0031 | 0.0038 | 0.0047 | 0.0064 | 0.0082 | 94% |
| Al–Cl | 2.306 | 1 | 0.0034 | 0.0036 | 0.0045 | 0.0058 | 0.0080 | 0.0103 | 92% |
| Bi–Cl | 2.569 | 1 | 0.0025 | 0.0032 | 0.0049 | 0.0068 | 0.0098 | 0.0129 | 87% |
| Bi–Cl | 2.613 | 1 | 0.0027 | 0.0035 | 0.0054 | 0.0077 | 0.0111 | 0.0147 | 85% |
| Bi–Cl | 2.690 | 1 | 0.0030 | 0.0038 | 0.0059 | 0.0084 | 0.0122 | 0.0161 | 91% |
| Bi–Cl | 2.697 | 1 | 0.0028 | 0.0035 | 0.0054 | 0.0075 | 0.0109 | 0.0143 | 93% |
| Bi–Cl | 2.706 | 1 | 0.0029 | 0.0037 | 0.0057 | 0.0081 | 0.0117 | 0.0155 | 89% |
| Bi–Cl | 2.722 | 1 | 0.0033 | 0.0049 | 0.0082 | 0.0117 | 0.0172 | 0.0228 | 87% |
| Bi–Cl | 2.783 | 1 | 0.0032 | 0.0042 | 0.0067 | 0.0095 | 0.0139 | 0.0183 | 90% |
| Bi–Cl | 2.837 | 1 | 0.0040 | 0.0067 | 0.0115 | 0.0168 | 0.0248 | 0.0329 | 83% |
| Bi–Cl | 2.877 | 1 | 0.0037 | 0.0053 | 0.0087 | 0.0126 | 0.0185 | 0.0245 | 85% |
| Bi–Cl | 2.877 | 1 | 0.0044 | 0.0071 | 0.0125 | 0.0181 | 0.0268 | 0.0356 | 80% |
| Bi–Cl | 3.045 | 1 | 0.0049 | 0.0088 | 0.0158 | 0.0231 | 0.0343 | 0.0456 | 70% |
| Bi–Cl | 3.049 | 1 | 0.0052 | 0.0094 | 0.0170 | 0.0250 | 0.0371 | 0.0493 | 59% |
| Bi–Cl | 3.054 | 1 | 0.0054 | 0.0099 | 0.0179 | 0.0263 | 0.0391 | 0.0520 | 61% |
| Bi–Cl | 3.093 | 1 | 0.0057 | 0.0126 | 0.0235 | 0.0346 | 0.0516 | 0.0686 | 60% |
| Bi–Cl | 3.123 | 1 | 0.0051 | 0.0098 | 0.0178 | 0.0262 | 0.0389 | 0.0517 | 68% |

Where a shell is narrow, a measurement sees its thermal σ² and the static variance of its lengths added together. By kind, and split at any gap of over 0.2 Å, these are:

| Pair | Contacts in the primitive cell | Mean length (Å) | Static variance (Å²) | Thermal σ² at 20 K (Å²) | At 300 K | Range of lengths (Å) | Range of σ² at 300 K |
| --- | --- | --- | --- | --- | --- | --- | --- |
| Al–Cl | 20 | 2.149 | 0.0043 | 0.0024 | 0.0033 | 2.070 to 2.306 | 0.0023 to 0.0058 |
| Bi–Cl | 15 | 2.849 | 0.0320 | 0.0039 | 0.0162 | 2.569 to 3.123 | 0.0068 to 0.0346 |

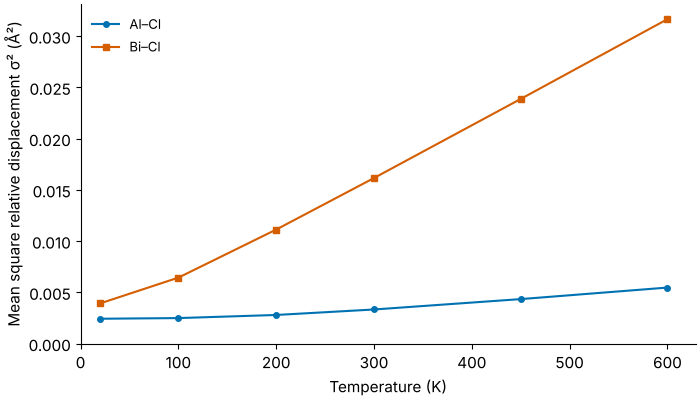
The mean σ² of each kind of near contact in S477. A stiff bond has a small value that rises slowly.

#### Pair distribution

Every pair within 13.5 Å adds a Gaussian of variance σ² at its distance. With ρᵢⱼ(r) the pairs of two elements per Å and per atom, each counted from both of its atoms, ρ the atoms per Å³ and w an element's weight, G(r) = Σ wᵢ·wⱼ·ρᵢⱼ(r)/(⟨w⟩²·r) − 4πr·ρ. Here ρ = 1/28.203. For X-rays w is taken as the atomic number, and for neutrons it is the natural element's scattering length in pymatgen's table. At 300 K, in 1/Å²:

| r (Å) | X-rays | neutrons |
| --- | --- | --- |
| 1.20 | −0.53 | −0.53 |
| 1.30 | −0.58 | −0.58 |
| 1.40 | −0.62 | −0.62 |
| 1.50 | −0.67 | −0.67 |
| 1.60 | −0.71 | −0.71 |
| 1.70 | −0.76 | −0.76 |
| 1.80 | −0.80 | −0.80 |
| 1.90 | −0.85 | −0.85 |
| 2.00 | −0.57 | −0.60 |
| 2.10 | 0.64 | 0.53 |
| 2.20 | 0.08 | 0.01 |
| 2.30 | −0.69 | −0.72 |
| 2.40 | −0.93 | −0.99 |
| 2.50 | −0.45 | −0.87 |
| 2.60 | 0.63 | −0.51 |
| 2.70 | 1.25 | −0.31 |
| 2.80 | 0.87 | −0.47 |
| 2.90 | 0.33 | −0.67 |
| 3.00 | 0.03 | −0.72 |
| 3.10 | −0.13 | −0.55 |
| 3.20 | −0.12 | 0.05 |
| 3.30 | 0.21 | 1.23 |
| 3.40 | 0.71 | 2.53 |
| 3.50 | 1.16 | 3.32 |
| 3.60 | 1.24 | 2.85 |
| 3.70 | 0.78 | 1.56 |
| 3.80 | 0.02 | 0.54 |
| 3.90 | −0.54 | −0.02 |
| 4.00 | −0.75 | −0.35 |
| 4.10 | −0.53 | −0.56 |
| 4.20 | 0.03 | −0.67 |
| 4.30 | 0.01 | −0.75 |
| 4.40 | −0.52 | −0.81 |
| 4.50 | −0.74 | −0.82 |
| 4.60 | −0.71 | −0.79 |
| 4.70 | −0.59 | −0.73 |
| 4.80 | −0.42 | −0.65 |
| 4.90 | −0.28 | −0.60 |
| 5.00 | −0.22 | −0.58 |
| 5.10 | −0.22 | −0.52 |
| 5.20 | −0.12 | −0.32 |
| 5.30 | 0.11 | −0.03 |
| 5.40 | 0.23 | 0.10 |
| 5.50 | 0.16 | 0.01 |
| 5.60 | 0.02 | −0.08 |
| 5.70 | −0.10 | −0.05 |
| 5.80 | −0.17 | 0.10 |
| 5.90 | −0.18 | 0.28 |
| 6.00 | −0.17 | 0.38 |
| 6.10 | −0.16 | 0.37 |
| 6.20 | −0.09 | 0.31 |
| 6.30 | 0.06 | 0.28 |
| 6.40 | 0.26 | 0.33 |
| 6.50 | 0.41 | 0.43 |
| 6.60 | 0.46 | 0.54 |
| 6.70 | 0.44 | 0.63 |
| 6.80 | 0.35 | 0.65 |
| 6.90 | 0.20 | 0.58 |
| 7.00 | 0.01 | 0.41 |
| 7.10 | −0.20 | 0.17 |
| 7.20 | −0.42 | −0.09 |
| 7.30 | −0.64 | −0.34 |
| 7.40 | −0.81 | −0.54 |
| 7.50 | −0.88 | −0.66 |
| 7.60 | −0.85 | −0.69 |
| 7.70 | −0.74 | −0.66 |
| 7.80 | −0.62 | −0.60 |
| 7.90 | −0.49 | −0.52 |
| 8.00 | −0.36 | −0.46 |

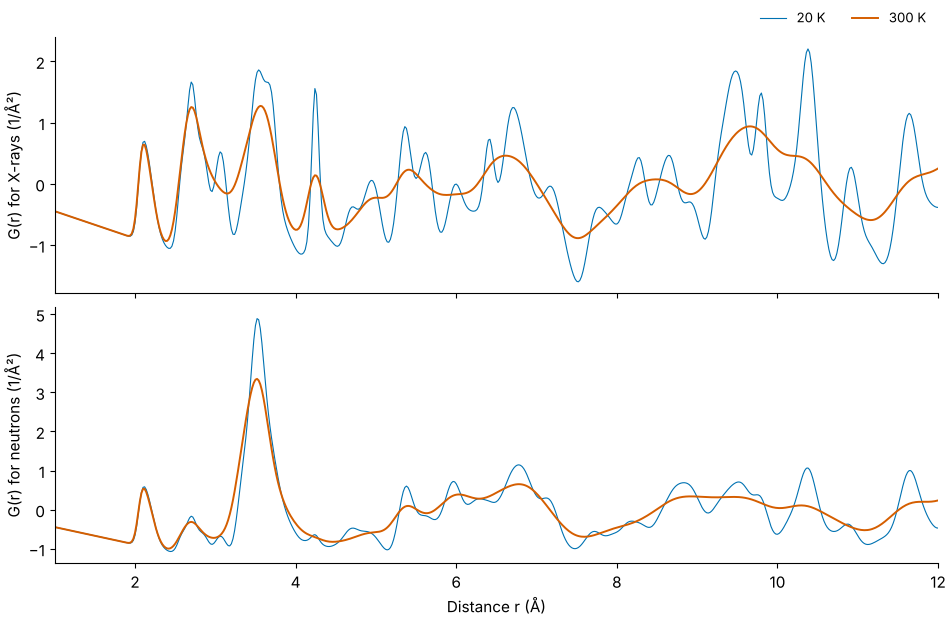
The reduced pair distribution function of S477 at 20 and 300 K, weighted for X-rays and for neutrons. The peaks' widths come from harmonic vibration alone, with no instrument's blur.

#### Kinetic energies and isotopes

An atom's kinetic energy K is half of its share of every mode's energy, and its mean force constant is its mass times its mean square angular frequency. K exceeds the classical 3kT/2 by an amount that, when hot, goes as the force constant over the mass, so among one element's sites the stiffest draws the heavy isotopes most. Modes too soft to count elsewhere are given their classical energy here. For a nominal isotope one unit heavier than the element's mean mass m, whether or not it has one, ln β = (K/kT − 3/2)/(m + 1), to first order in the mass. For the first site below at 300 K that is (50.334/25.852 − 1.5)/(26.98 + 1) = 15.98×10⁻³. Between two phases at equilibrium the difference of their 1000 ln β is the vibrational part of the fractionation, per thousand. In the heaviest elements the nucleus's size matters more.

| Element | Atoms | Nearest neighbour (Å) | K at 20 K (meV) | K at 300 K | K at 600 K | Force constant (N/m) | 1000 ln β at 300 K | At 600 K |
| --- | --- | --- | --- | --- | --- | --- | --- | --- |
| Al | 1 | 2.082 | 33.778 | 50.334 | 83.747 | 272 | 15.98 | 4.28 |
| Al | 1 | 2.072 | 34.463 | 50.606 | 83.885 | 278 | 16.35 | 4.37 |
| Al | 1 | 2.073 | 34.052 | 50.381 | 83.758 | 272 | 16.04 | 4.29 |
| Al | 1 | 2.070 | 33.518 | 50.089 | 83.599 | 265 | 15.64 | 4.18 |
| Al | 1 | 2.074 | 33.350 | 50.091 | 83.613 | 266 | 15.64 | 4.19 |
| Cl | 1 | 2.085 | 14.823 | 42.179 | 79.355 | 103 | 3.61 | 0.95 |
| Cl | 1 | 2.073 | 14.870 | 42.296 | 79.425 | 107 | 3.73 | 0.99 |
| Cl | 1 | 2.144 | 15.170 | 41.793 | 79.123 | 89 | 3.20 | 0.83 |
| Cl | 1 | 2.150 | 17.558 | 42.345 | 79.405 | 105 | 3.79 | 0.98 |
| Cl | 1 | 2.070 | 14.457 | 42.223 | 79.389 | 105 | 3.66 | 0.97 |
| Cl | 1 | 2.172 | 16.434 | 41.979 | 79.212 | 94 | 3.40 | 0.88 |
| Cl | 1 | 2.218 | 18.346 | 42.515 | 79.479 | 109 | 3.97 | 1.02 |
| Cl | 1 | 2.246 | 17.203 | 41.971 | 79.191 | 93 | 3.39 | 0.87 |
| Cl | 1 | 2.190 | 17.661 | 42.239 | 79.339 | 101 | 3.67 | 0.95 |
| Cl | 1 | 2.133 | 15.986 | 42.009 | 79.238 | 96 | 3.43 | 0.89 |
| Cl | 1 | 2.074 | 15.562 | 42.387 | 79.470 | 110 | 3.83 | 1.02 |
| Cl | 1 | 2.072 | 15.354 | 42.393 | 79.475 | 110 | 3.84 | 1.02 |
| Cl | 1 | 2.613 | 16.652 | 41.495 | 78.935 | 78 | 2.88 | 0.73 |
| Cl | 1 | 2.154 | 16.362 | 42.046 | 79.253 | 97 | 3.47 | 0.90 |
| Cl | 1 | 2.224 | 17.256 | 42.042 | 79.231 | 95 | 3.46 | 0.89 |
| Cl | 1 | 2.569 | 16.229 | 41.393 | 78.884 | 75 | 2.77 | 0.70 |
| Cl | 1 | 2.082 | 14.253 | 42.095 | 79.315 | 101 | 3.52 | 0.93 |
| Cl | 1 | 2.110 | 14.835 | 41.972 | 79.233 | 96 | 3.39 | 0.89 |
| Cl | 1 | 2.122 | 15.966 | 42.109 | 79.297 | 99 | 3.54 | 0.92 |
| Cl | 1 | 2.217 | 17.599 | 42.210 | 79.320 | 100 | 3.64 | 0.94 |
| Cl | 1 | 2.147 | 16.272 | 42.061 | 79.262 | 97 | 3.48 | 0.91 |
| Bi | 1 | 2.613 | 7.330 | 39.465 | 77.904 | 116 | 0.13 | 0.03 |
| Bi | 1 | 2.569 | 7.211 | 39.440 | 77.892 | 112 | 0.12 | 0.03 |

### Limits

As a test, six supercells were drawn from the harmonic phonons' own distribution of displacements, with zero-point motion. This is the rms force that the harmonic constants miss in them, as a share of the whole, at the first of 100, 300 and 600 K where it passes 40%. A large share need not shift an element's mean frequency much.

| T (K) | All atoms of S477 | Al | Cl | Bi |
| --- | --- | --- | --- | --- |
| 300 | 40% | 35% | 43% | 34% |
| 600 | 54% | 44% | 59% | 49% |

The motion is harmonic, so the peaks are symmetric. These values have no error bar of their own. With the force constants interpolated between the supercell's own wave vectors, S477 has imaginary modes down to 0.19i THz, which are left out of any sum that meets them. At q = (−2/9, −1/9, −1/9) in the conventional cell's reciprocal axes, interpolation gives 0.19i THz, and a supercell that holds that wave vector gives 0.36 THz. So that mode is an artefact of the interpolation. In S477 54% of the rms force at 600 K isn't harmonic, so its values at that temperature and above are rough. For Cl in S477 43% of the rms force isn't harmonic at 300 K, so that element's motion is rough from there. No separate long-range electric term is added to the phonons, so the splitting of longitudinal from transverse optical modes is missing at Γ and rough near it.
